# Simulated properties of SrCoCu3O4, polymorph F1 (part 2 of 2)

The nominal charges in SrCoCu3O4 are Sr +2, Co +3, Cu +1 and O -2. A structure search gave the polymorphs and their orderings their names. “The learned potential” is the interatomic potential of that search. PET-MAD and PET-OMat are open learned potentials, and are named wherever they're used. These logs supplement a report on the compound, whose other calculations supply the inputs that aren't derived here.

F1-1, one ordering of polymorph F1, as relaxed in r²SCAN+rVV10 with no U, in fractional coordinates:
C2/c; a 7.993, b 8.181, c 7.437, α 90.0, β 92.8, γ 90.0
Sr 4e 0.500 0.971 0.250
Co 4e 0.500 0.351 0.250
Cu 8f 0.605 0.616 0.428
Cu 4c 0.250 0.750 0.500
O 8f 0.214 0.939 0.342
O 8f 0.494 0.790 0.527
Sr has 6 O at 2.43–2.56 Å; Co has 4 O at 1.94–2.02 Å; Cu has 2 or 4 O at 1.82–1.98 Å.
By those neighbours, the Sr polyhedra share edges with one another and form chains; no two Co share an anion; the Cu polyhedra share corners with one another and form chains. All the bonds between cations and anions together form a three-dimensional network.

A calculation below may use another cell or other axes, or relax the structure again.

## Bound pairs of defects in polymorph F1 of SrCoCu₃O₄

Defects of opposite charge attract, and two antisites that undo each other can sit side by side. So the cheapest neutral exchanges or pairs of vacancies were put in one cell and relaxed, the first on its chosen site and the second on the nearest site of its kind. A vacancy near its own interstitial wasn't tried. Such a pair may heal, but where it doesn't it can be much cheaper than the two apart. Such a cell is neutral, but its dipole still meets its images. That is taken away as for two point charges, of the size that the two have when apart, in the static permittivity, and half of it joins the error bar, taken at their nominal charges if those are larger.

The supercell of 72 atoms, the settings of VASP's r²SCAN+rVV10+U, the formation energy and the crystal's chemical potentials are those of the native point defects. There the perfect cell's energy was −740.1347 eV, and the band edges gave E_v = 3.624 eV and a gap of 1.10 eV.

### The Cu-on-Sr antisite with the Sr-on-Cu antisite

The two sites are 3.27 Å apart in the perfect crystal. VASP printed this energy after each step of the relaxation, in eV, and then these last iterations.

```
   1 F= -.73059745E+03 E0= -.73059745E+03  d E =-.578907E-15  mag=     0.0000
   1 F= -.73531328E+03 E0= -.73531328E+03  d E =-.735313E+03  mag=     0.0000
   2 F= -.73640824E+03 E0= -.73640824E+03  d E =-.736408E+03  mag=    -0.0000
   3 F= -.73696654E+03 E0= -.73696654E+03  d E =-.736967E+03  mag=     0.0000
   4 F= -.73721160E+03 E0= -.73721160E+03  d E =-.737212E+03  mag=     0.0000
   5 F= -.73734004E+03 E0= -.73734004E+03  d E =-.737340E+03  mag=    -0.0000
   6 F= -.73739013E+03 E0= -.73739013E+03  d E =-.737390E+03  mag=    -0.0000
   7 F= -.73744721E+03 E0= -.73744721E+03  d E =-.737447E+03  mag=     0.0000
   8 F= -.73748860E+03 E0= -.73748860E+03  d E =-.737489E+03  mag=    -0.0000
   9 F= -.73753677E+03 E0= -.73753677E+03  d E =-.737537E+03  mag=    -0.0000
  10 F= -.73760321E+03 E0= -.73760321E+03  d E =-.737603E+03  mag=     0.0000
  11 F= -.73771934E+03 E0= -.73771934E+03  d E =-.737719E+03  mag=    -0.0000
  12 F= -.73786240E+03 E0= -.73786240E+03  d E =-.737862E+03  mag=     0.0000
  13 F= -.73794007E+03 E0= -.73794007E+03  d E =-.737940E+03  mag=    -0.0000
  14 F= -.73795621E+03 E0= -.73795621E+03  d E =-.737956E+03  mag=     0.0000
  15 F= -.73802636E+03 E0= -.73802636E+03  d E =-.738026E+03  mag=     0.0000
  16 F= -.73805274E+03 E0= -.73805274E+03  d E =-.738053E+03  mag=    -0.0000
  17 F= -.73805311E+03 E0= -.73805311E+03  d E =-.738053E+03  mag=    -0.0000
  18 F= -.73805554E+03 E0= -.73805554E+03  d E =-.738056E+03  mag=     0.0000
  19 F= -.73807940E+03 E0= -.73807940E+03  d E =-.738079E+03  mag=     0.0000
  20 F= -.73800610E+03 E0= -.73800610E+03  d E =-.738006E+03  mag=     0.0000
  21 F= -.73808265E+03 E0= -.73808265E+03  d E =-.738083E+03  mag=    -0.0000
  22 F= -.73808752E+03 E0= -.73808752E+03  d E =-.738088E+03  mag=     0.0000
  23 F= -.73806426E+03 E0= -.73806426E+03  d E =-.738064E+03  mag=    -0.0000
  24 F= -.73808394E+03 E0= -.73808394E+03  d E =-.738084E+03  mag=    -0.0000
  25 F= -.73808958E+03 E0= -.73808958E+03  d E =-.738090E+03  mag=     0.0000
  26 F= -.73800215E+03 E0= -.73800215E+03  d E =-.738002E+03  mag=    -0.0000
  27 F= -.73808542E+03 E0= -.73808542E+03  d E =-.738085E+03  mag=    -0.0000
  28 F= -.73808770E+03 E0= -.73808770E+03  d E =-.738088E+03  mag=    -0.0000
  29 F= -.73807216E+03 E0= -.73807216E+03  d E =-.738072E+03  mag=    -0.0000
   1 F= -.73807506E+03 E0= -.73807506E+03  d E =-.448905E-15  mag=    -0.0000

       N       E                     dE             d eps       ncg     rms          rms(c)
DAV:   1    -0.738075009698E+03   -0.73808E+03   -0.71669E-04   704   0.853E-02    0.403E-02
DAV:   2    -0.738075049472E+03   -0.39774E-04   -0.38841E-04   680   0.840E-02    0.454E-02
DAV:   3    -0.738075058965E+03   -0.94932E-05   -0.13390E-04   656   0.340E-02
   1 F= -.73807506E+03 E0= -.73807506E+03  d E =-.448905E-15  mag=    -0.0000

  free  energy   TOTEN  =      -738.07505897 eV
  energy  without entropy=     -738.07505897  energy(sigma->0) =     -738.07505897
```

With the other k-point the same atoms gave this.

```
   1 F= -.73805414E+03 E0= -.73805414E+03  d E =-.923007E-18  mag=    -0.0000
```

Among the native defects, the two relaxed states gave these values.

| State | E_defect − E_perfect (eV) | Far atoms' constant (V) | E_corr (eV) | E_f against the pure elements, at E_F = 0 (eV) |
|---|---|---|---|---|
| Cu-on-Sr antisite at 0 | 10.585 | 0.000 | 0.000 | 6.29 |
| Sr-on-Cu antisite at 0 | −7.856 | 0.000 | 0.000 | −3.56 |

The pair's cell lies −738.0751 − (−740.1347) = 2.060 eV from the perfect one, and its largest force ended at 0.205 eV/Å. The relaxation and the second sampling of k took 110 min of wall time on 16 CPU cores. Far apart the two are cheapest at charges 0 and 0, where they cost (10.585) + (0.000) + (−7.856) + (0.000) = 2.729 eV, counting each one's difference and its correction. Their binding energy is 2.729 − (2.060) = 0.67 ± 0.15 eV, where a positive value means that they attract. The error bar covers the k-points, the corrections and the three relaxations, and leaves out strain between images and the functional. An exchange adds and removes nothing, so the pair costs 2.06 eV under any conditions.

At the undoped crystal's Fermi level at 600 K a lone defect can take another charge. In their lowest charges there, the two cost 2.49 eV when fixed by the rival phases, so against those the neutral pair is bound by 0.43 eV. A charged pair wasn't tried, and could bind more.

### The O vacancy with the Sr vacancy

The two sites are 2.42 Å apart in the perfect crystal. VASP printed this energy after each step of the relaxation, in eV, and then these last iterations.

```
   1 F= -.70822750E+03 E0= -.70822353E+03  d E =-.793195E-02  mag=     1.5898
   1 F= -.70901067E+03 E0= -.70901067E+03  d E =-.709011E+03  mag=     2.0001
   1 F= -.70914406E+03 E0= -.70914406E+03  d E =-.405006E-15  mag=     2.0000
   1 F= -.70920888E+03 E0= -.70920888E+03  d E =-.404978E-20  mag=     2.0000
   1 F= -.70926158E+03 E0= -.70926158E+03  d E =-.244740E-20  mag=     2.0000
   1 F= -.70927858E+03 E0= -.70927858E+03  d E =-.171611E-19  mag=     2.0000
   1 F= -.70930868E+03 E0= -.70930868E+03  d E =-.107790E-19  mag=     2.0000
   1 F= -.70934392E+03 E0= -.70934392E+03  d E =-.598773E-20  mag=     2.0000
   1 F= -.70937909E+03 E0= -.70937909E+03  d E =-.688670E-20  mag=     2.0000
   1 F= -.70936894E+03 E0= -.70936894E+03  d E =-.560527E-22  mag=     2.0000
   1 F= -.70938218E+03 E0= -.70938218E+03  d E =-.145615E-20  mag=     2.0000

       N       E                     dE             d eps       ncg     rms          rms(c)
...
DAV:   9    -0.709382794451E+03   -0.12979E-03   -0.86286E-03  1832   0.579E-01    0.387E-01
DAV:  10    -0.709381719418E+03    0.10750E-02   -0.10728E-02  2248   0.473E-01    0.246E-01
DAV:  11    -0.709383562907E+03   -0.18435E-02   -0.14909E-02  2232   0.351E-01    0.340E-01
DAV:  12    -0.709382331328E+03    0.12316E-02   -0.36600E-03  2120   0.352E-01    0.186E-01
DAV:  13    -0.709382155804E+03    0.17552E-03   -0.33109E-03  1816   0.204E-01    0.715E-02
DAV:  14    -0.709382183482E+03   -0.27678E-04   -0.24621E-04   720   0.936E-02
   1 F= -.70938218E+03 E0= -.70938218E+03  d E =-.145615E-20  mag=     2.0000

  free  energy   TOTEN  =      -709.38218348 eV
  energy  without entropy=     -709.38218348  energy(sigma->0) =     -709.38218348
```

With the other k-point the same atoms gave this.

```
   1 F= -.70937485E+03 E0= -.70937485E+03  d E =-.841318E-15  mag=     2.0000
```

Among the native defects, the two relaxed states gave these values.

| State | E_defect − E_perfect (eV) | Far atoms' constant (V) | E_corr (eV) | E_f against the pure elements, at E_F = 0 (eV) |
|---|---|---|---|---|
| O vacancy at +1 | 5.614 | 0.101 | 0.143 | 3.70 |
| Sr vacancy at −1 | 25.725 | 0.218 | 0.462 | 7.73 |

The pair's cell lies −709.3822 − (−740.1347) = 30.753 eV from the perfect one, and its largest force ended at 0.043 eV/Å. The relaxation and the second sampling of k took 109 min of wall time on 16 CPU cores. Far apart the two are cheapest at charges +1 and −1, where they cost (5.614) + (0.143) + (25.725) + (0.462) = 31.943 eV, counting each one's difference and its correction. Two such point charges attract by 0.677 eV among their images and by 0.655 eV alone, so +0.022 eV is added to the pair's cell. Their binding energy is 31.943 − (30.774) = 1.17 ± 0.11 eV, where a positive value means that they attract. The error bar covers the k-points, the corrections and the three relaxations, and leaves out strain between images and the functional. With the removed atoms returned to their reservoirs, the pair costs 3.92 eV when fixed by the rival phases.

At the undoped crystal's Fermi level at 600 K a lone defect can take another charge. In their lowest charges there, the two cost 4.82 eV when fixed by the rival phases, so against those the neutral pair is bound by 0.90 eV. A charged pair wasn't tried, and could bind more.

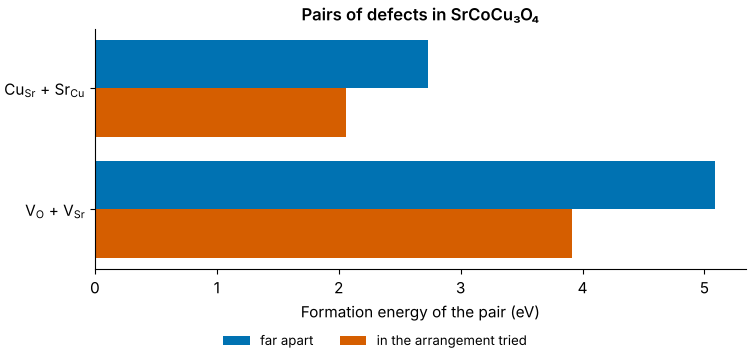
Each neutral pair's formation energy with its two defects far apart, and with the second on the nearest site of its kind to the first one's chosen site, which needn't be the closest pair in the crystal. The difference is their binding energy. A subscript is the site.

One arrangement of each pair was tried: the first defect on its chosen site, and the second on the nearest to that, which needn't be its own best. Another may bind more strongly. Only one start was given to the spins, and they needn't have ended as in the lone defects.

## Optical transitions of the defects in polymorph F1 of SrCoCu₃O₄

Light moves an electron faster than the atoms can follow. So a defect absorbs at its level's distance from a band plus the energy by which its new charge then relaxes, and emits at that distance less the relaxation of its old one. Each of those relaxation energies needs one charge calculated with the atoms where the other charge had left them.

The supercell of 72 atoms, the settings of VASP's r²SCAN+rVV10+U, the formation energy and the crystal's chemical potentials are those of the native point defects. There the perfect cell's energy was −740.1347 eV, and the band edges gave E_v = 3.624 eV and a gap of 1.10 eV.

In such a cell the atoms screen the old charge q′, and only the electrons screen the new one, q. A unit charge's images cost 0.4575 eV with the electronic permittivity (as DFT gave it for the dielectric response, with principal values of 4.42, 4.58 and 4.77) and 0.2439 eV with the static one, so the relaxed atoms hold a charge p = −q′(1 − 0.2439/0.4575). After Gake, Kumagai, Freysoldt and Oba, the correction is then the old charge's own, less 0.4575(q′ + p)², plus 0.4575(q + p)², less (q + p)C + (q − q′)C′. C is the constant by which the sudden change of potential at the far atoms differs from a point charge's, and C′ is the old charge's such constant, from its table. That point charge is put on the atom with the largest share of the orbital, if that is over a quarter, and otherwise on the defect. A transition's error bar has those two constants' scatter and the two states' change with k. Levels in the gap were taken with common defects first. The list needn't be complete, and some of its defects may be rare.

### The Co interstitial (+1/0)

Among the native defects, the two relaxed states gave these values.

| State | E_defect − E_perfect (eV) | Far atoms' constant (V) | E_corr (eV) | E_f against the pure elements, at E_F = 0 (eV) |
|---|---|---|---|---|
| Co interstitial at +1 | −15.333 | −0.119 | 0.362 | −1.48 |
| Co interstitial at 0 | −11.345 | 0.000 | 0.000 | −1.48 |

At charge +1, with the atoms of charge 0, VASP ended with these iterations and levels, in eV.

```
       N       E                     dE             d eps       ncg     rms          rms(c)
...
DAV:  38    -0.755339562886E+03   -0.44962E-03   -0.10758E-03  1448   0.112E-01    0.602E-02
DAV:  39    -0.755339971437E+03   -0.40855E-03   -0.77784E-04  1336   0.893E-02    0.556E-02
DAV:  40    -0.755341041579E+03   -0.10701E-02   -0.59860E-03  1728   0.244E-01    0.520E-02
DAV:  41    -0.755341605150E+03   -0.56357E-03   -0.22136E-03  1616   0.154E-01    0.508E-02
DAV:  42    -0.755341861096E+03   -0.25595E-03   -0.44871E-04  1032   0.744E-02    0.492E-02
DAV:  43    -0.755341948054E+03   -0.86958E-04   -0.13995E-04   728   0.412E-02
   1 F= -.75534195E+03 E0= -.75534193E+03  d E =-.407765E-04  mag=     6.0000

  free  energy   TOTEN  =      -755.34194805 eV
  energy  without entropy=     -755.34190728  energy(sigma->0) =     -755.34192767

 spin component 1
 k-point     1 :       0.2300   -0.2300    0.2500
  band No.  band energies     occupation
    306       3.5345      1.00000
    307       3.5857      1.00000
    308       3.6748      1.00000
    309       3.6872      1.00000
    310       3.7052      1.00000
    311       3.7794      1.00000
    312       4.9410      0.00000
    313       4.9738      0.00000
    314       5.8918      0.00000
    315       6.3004      0.00000
    316       6.5130      0.00000
    317       6.5676      0.00000
 spin component 2
 k-point     1 :       0.2300   -0.2300    0.2500
  band No.  band energies     occupation
    300       3.5168      1.00000
    301       3.5431      1.00000
    302       3.6224      1.00000
    303       3.6655      1.00000
    304       3.7054      1.00000
    305       3.7338      0.99960
    306       3.8287      0.00040
    307       4.8948      0.00000
    308       4.9969      0.00000
    309       5.0186      0.00000
    310       5.0354      0.00000
    311       5.9885      0.00000
```

This single point took 8 min of wall time on 16 CPU cores. Its potentials at the atoms were these, and are compared with those of the old charge's relaxed cell. Its atoms are O 1 to 32, Co 33 to 41, Cu 42 to 65 and Sr 66 to 73.

```
       1 -74.6437       2 -74.6517       3 -74.7506       4 -75.0742       5 -74.6450
       6 -74.5997       7 -74.7230       8 -74.7433       9 -74.6996      10 -74.6335
      11 -74.7710      12 -74.6837      13 -74.6215      14 -74.8655      15 -74.8228
      16 -74.7677      17 -74.7199      18 -74.5349      19 -75.2246      20 -74.7616
      21 -74.6151      22 -74.6804      23 -74.7690      24 -74.9428      25 -74.8005
      26 -74.7078      27 -74.7752      28 -74.7616      29 -75.4276      30 -74.6848
      31 -74.5954      32 -75.1082      33 -89.3985      34 -89.2700      35 -89.3384
      36 -89.2422      37 -89.3680      38 -89.5174      39 -89.3001      40 -89.2412
      41 -89.7064      42 -71.8905      43 -71.8595      44 -72.9295      45 -72.8614
      46 -72.0607      47 -71.8524      48 -71.9232      49 -71.8441      50 -72.9294
      51 -72.9698      52 -71.9974      53 -71.8650      54 -72.2532      55 -72.0338
      56 -71.8462      57 -72.7694      58 -71.9463      59 -72.5829      60 -71.9117
      61 -71.8912      62 -72.9666      63 -72.9072      64 -71.8260      65 -71.9272
      66 -39.5042      67 -39.7239      68 -39.7394      69 -39.4992      70 -39.8458
      71 -39.8299      72 -39.7032      73 -39.8676
```

Here p = 0.000, and C = 0.122 V with a scatter of 0.048 V, so the correction is 0.000 − 0.4575 × (0.000)² + 0.4575 × (1.000)² − (1.000)(0.122) − (+1)(0.000) = +0.336 eV. Charge +1 then relaxes by (−755.3419 + (0.336)) − (−755.4674 + (0.362)) = 0.10 eV. At these atoms the hole is spread widely enough to count as a band's, so the defect's own relaxation energy may be larger than this.

At charge 0, with the atoms of charge +1, VASP ended with these iterations and levels, in eV.

```
       N       E                     dE             d eps       ncg     rms          rms(c)
...
DAV:  41    -0.751230494690E+03   -0.11762E-02   -0.38198E-03  1696   0.220E-01    0.349E-01
DAV:  42    -0.751231329624E+03   -0.83493E-03   -0.20249E-03  1552   0.190E-01    0.270E-01
DAV:  43    -0.751232864106E+03   -0.15345E-02   -0.71111E-03  1976   0.336E-01    0.133E-01
DAV:  44    -0.751234115686E+03   -0.12516E-02   -0.61387E-03  1768   0.259E-01    0.812E-02
DAV:  45    -0.751234583818E+03   -0.46813E-03   -0.11171E-03  1328   0.114E-01    0.835E-02
DAV:  46    -0.751234662280E+03   -0.78462E-04   -0.10954E-04   728   0.443E-02
   1 F= -.75123466E+03 E0= -.75123466E+03  d E =-.113173E-47  mag=     3.0000

  free  energy   TOTEN  =      -751.23466228 eV
  energy  without entropy=     -751.23466228  energy(sigma->0) =     -751.23466228

 spin component 1
 k-point     1 :       0.2300   -0.2300    0.2500
  band No.  band energies     occupation
    305       3.6085      1.00000
    306       3.6644      1.00000
    307       3.6999      1.00000
    308       3.7645      1.00000
    309       3.8315      1.00000
    310       4.3585      1.00000
    311       4.8854      0.00000
    312       4.9625      0.00000
    313       5.0166      0.00000
    314       5.9948      0.00000
    315       6.3547      0.00000
    316       6.5716      0.00000
 spin component 2
 k-point     1 :       0.2300   -0.2300    0.2500
  band No.  band energies     occupation
    302       3.6213      1.00000
    303       3.6501      1.00000
    304       3.6695      1.00000
    305       3.7404      1.00000
    306       3.9187      1.00000
    307       4.3641      1.00000
    308       4.8587      0.00000
    309       4.9496      0.00000
    310       5.0456      0.00000
    311       6.0078      0.00000
    312       6.2778      0.00000
    313       6.4527      0.00000
```

This single point took 12 min of wall time on 16 CPU cores. Its potentials at the atoms were these, and are compared with those of the old charge's relaxed cell. Its atoms are O 1 to 32, Co 33 to 41, Cu 42 to 65 and Sr 66 to 73.

```
       1 -74.6771       2 -74.7159       3 -74.8268       4 -74.6221       5 -74.7180
       6 -74.6841       7 -74.7918       8 -74.8404       9 -74.7471      10 -74.7386
      11 -74.7853      12 -74.7529      13 -74.7158      14 -74.5898      15 -74.8742
      16 -74.8198      17 -74.8070      18 -74.5367      19 -75.0838      20 -74.8257
      21 -74.6877      22 -74.7289      23 -74.7280      24 -74.7101      25 -74.7057
      26 -74.5553      27 -74.8585      28 -74.8260      29 -74.7607      30 -74.6623
      31 -74.6456      32 -75.0913      33 -89.3384      34 -89.3945      35 -89.3913
      36 -89.3688      37 -89.2716      38 -89.2335      39 -89.3710      40 -89.2949
      41 -89.6027      42 -71.9541      43 -71.8965      44 -72.9679      45 -72.9003
      46 -71.8091      47 -71.9372      48 -72.0445      49 -71.9435      50 -72.9761
      51 -73.0524      52 -71.9476      53 -71.9291      54 -71.9610      55 -71.6333
      56 -71.5266      57 -71.5706      58 -71.9070      59 -71.7876      60 -71.8489
      61 -71.9230      62 -72.9347      63 -72.8931      64 -71.9602      65 -71.9201
      66 -39.6062      67 -39.8720      68 -39.8978      69 -39.6312      70 -39.9131
      71 -39.7828      72 -39.7765      73 -39.8949
```

Here p = −0.467, and C = −0.087 V with a scatter of 0.035 V, so the correction is 0.362 − 0.4575 × (0.533)² + 0.4575 × (−0.467)² − (−0.467)(−0.087) − (−1)(−0.119) = +0.173 eV. Charge 0 then relaxes by (−751.2347 + (0.173)) − (−751.4796 + (0.000)) = 0.42 eV.

The level is the difference of the two formation energies, −1.48 − (−1.48) = 0.00 eV above the valence band. A carrier spread out at the other charge's atoms, so the marked energies may be only bounds, with no band shape.

| The carrier comes from or goes to the | Zero-phonon line (eV) | Absorption (eV) | Emission (eV) | Width at 300 K (eV) |
|---|---|---|---|---|
| conduction band | 1.10 − 0.00 = 1.10 | 1.10 + 0.10 = 1.20 ± 0.39 or more | 1.10 − 0.42 = 0.68 ± 0.39 |  |
| valence band | 0.00 | 0.00 + 0.42 = 0.42 ± 0.39 | 0.00 − 0.10 = −0.10 ± 0.39 or less (so next to no light) |  |

### The Co interstitial (0/−1)

Among the native defects, the two relaxed states gave these values.

| State | E_defect − E_perfect (eV) | Far atoms' constant (V) | E_corr (eV) | E_f against the pure elements, at E_F = 0 (eV) |
|---|---|---|---|---|
| Co interstitial at 0 | −11.345 | 0.000 | 0.000 | −1.48 |
| Co interstitial at −1 | −6.632 | −0.249 | −0.005 | −0.40 |

At charge 0, with the atoms of charge −1, VASP ended with these iterations and levels, in eV.

```
       N       E                     dE             d eps       ncg     rms          rms(c)
...
DAV:  44    -0.750840269125E+03   -0.17025E-02   -0.66318E-03  1776   0.278E-01    0.141E-01
DAV:  45    -0.750840982893E+03   -0.71377E-03   -0.11512E-03  1384   0.125E-01    0.130E-01
DAV:  46    -0.750841775271E+03   -0.79238E-03   -0.10942E-03  1408   0.150E-01    0.124E-01
DAV:  47    -0.750844483497E+03   -0.27082E-02   -0.15058E-02  1816   0.404E-01    0.116E-01
DAV:  48    -0.750845756153E+03   -0.12727E-02   -0.50196E-03  1752   0.226E-01    0.123E-01
DAV:  49    -0.750845790118E+03   -0.33965E-04   -0.31626E-04   824   0.738E-02
   1 F= -.75084579E+03 E0= -.75084576E+03  d E =-.689943E-04  mag=     3.0000

  free  energy   TOTEN  =      -750.84579012 eV
  energy  without entropy=     -750.84572112  energy(sigma->0) =     -750.84575562

 spin component 1
 k-point     1 :       0.2300   -0.2300    0.2500
  band No.  band energies     occupation
    305       3.5917      1.00000
    306       3.6161      1.00000
    307       3.6882      1.00000
    308       3.7085      1.00000
    309       3.7585      1.00000
    310       3.8282      1.00000
    311       4.8343      0.00000
    312       4.9166      0.00000
    313       5.0341      0.00000
    314       5.9573      0.00000
    315       6.3203      0.00000
    316       6.5345      0.00000
 spin component 2
 k-point     1 :       0.2300   -0.2300    0.2500
  band No.  band energies     occupation
    302       3.6400      1.00000
    303       3.6827      1.00000
    304       3.7115      1.00000
    305       3.7346      1.00000
    306       3.8311      1.00000
    307       3.9360      0.99930
    308       4.0263      0.00070
    309       5.0309      0.00000
    310       5.0582      0.00000
    311       5.9942      0.00000
    312       6.2930      0.00000
    313       6.4805      0.00000
```

This single point took 14 min of wall time on 16 CPU cores. Its potentials at the atoms were these, and are compared with those of the old charge's relaxed cell. Its atoms are O 1 to 32, Co 33 to 41, Cu 42 to 65 and Sr 66 to 73.

```
       1 -74.5435       2 -74.7731       3 -74.7312       4 -74.8716       5 -74.6546
       6 -74.6897       7 -74.4851       8 -74.6952       9 -74.7429      10 -74.9308
      11 -74.7040      12 -74.6817      13 -74.5511      14 -74.6946      15 -74.8736
      16 -74.6902      17 -74.7014      18 -74.4920      19 -75.1176      20 -74.8047
      21 -74.6605      22 -75.0100      23 -74.7053      24 -74.8244      25 -74.7395
      26 -74.6786      27 -74.7707      28 -74.7577      29 -75.1202      30 -74.7341
      31 -74.6194      32 -75.0847      33 -89.3647      34 -89.2616      35 -89.2894
      36 -89.2998      37 -89.3280      38 -89.4234      39 -89.3247      40 -89.1906
      41 -89.5528      42 -71.9658      43 -71.8667      44 -72.8977      45 -72.9377
      46 -72.0785      47 -71.8052      48 -71.9025      49 -71.7732      50 -72.9432
      51 -72.1038      52 -71.9858      53 -71.9069      54 -72.0438      55 -71.8898
      56 -71.6504      57 -72.2138      58 -71.8599      59 -72.1635      60 -71.7896
      61 -71.9779      62 -72.9585      63 -72.9121      64 -71.9268      65 -71.8324
      66 -39.6137      67 -39.7890      68 -39.8459      69 -39.5854      70 -39.9422
      71 -39.7983      72 -39.7350      73 -40.0212
```

Here p = 0.467, and C = 0.156 V with a scatter of 0.109 V, so the correction is −0.005 − 0.4575 × (−0.533)² + 0.4575 × (0.467)² − (0.467)(0.156) − (+1)(−0.249) = +0.141 eV. Charge 0 then relaxes by (−750.8458 + (0.141)) − (−751.4796 + (0.000)) = 0.77 eV. At these atoms the hole is spread widely enough to count as a band's, so the defect's own relaxation energy may be larger than this.

At charge −1, with the atoms of charge 0, VASP ended with these iterations and levels, in eV.

```
       N       E                     dE             d eps       ncg     rms          rms(c)
...
DAV:  44    -0.746431176213E+03   -0.27560E-03   -0.30716E-04   832   0.786E-02    0.106E-01
DAV:  45    -0.746431440748E+03   -0.26453E-03   -0.23148E-04   736   0.106E-01    0.133E-01
DAV:  46    -0.746433100881E+03   -0.16601E-02   -0.88961E-03  1920   0.319E-01    0.126E-01
DAV:  47    -0.746434731934E+03   -0.16311E-02   -0.72691E-03  1880   0.296E-01    0.135E-01
DAV:  48    -0.746435226227E+03   -0.49429E-03   -0.11630E-03  1416   0.118E-01    0.142E-01
DAV:  49    -0.746435182280E+03    0.43947E-04   -0.10854E-04   728   0.569E-02
   1 F= -.74643518E+03 E0= -.74643032E+03  d E =-.972950E-02  mag=     6.0000

  free  energy   TOTEN  =      -746.43518228 eV
  energy  without entropy=     -746.42545278  energy(sigma->0) =     -746.43031753

 spin component 1
 k-point     1 :       0.2300   -0.2300    0.2500
  band No.  band energies     occupation
    307       3.8255      1.00000
    308       3.8581      1.00000
    309       3.9122      1.00000
    310       4.0044      1.00000
    311       4.0427      1.00000
    312       4.0716      1.00000
    313       4.9252      0.00000
    314       5.9596      0.00000
    315       6.3385      0.00000
    316       6.5347      0.00000
    317       6.5984      0.00000
    318       6.6595      0.00000
 spin component 2
 k-point     1 :       0.2300   -0.2300    0.2500
  band No.  band energies     occupation
    301       3.6015      1.00000
    302       3.6331      1.00000
    303       3.7151      1.00000
    304       3.7631      1.00000
    305       3.9824      1.00000
    306       5.0408      0.70706
    307       5.0562      0.29291
    308       5.1044      0.00004
    309       5.1884      0.00000
    310       5.2406      0.00000
    311       6.0133      0.00000
    312       6.2899      0.00000
```

This single point took 13 min of wall time on 16 CPU cores. Its potentials at the atoms were these, and are compared with those of the old charge's relaxed cell. Its atoms are O 1 to 32, Co 33 to 41, Cu 42 to 65 and Sr 66 to 73.

```
       1 -74.5473       2 -74.6095       3 -74.6667       4 -74.8720       5 -74.6429
       6 -74.7099       7 -74.6268       8 -74.7187       9 -74.6999      10 -74.5271
      11 -74.7325      12 -74.7607      13 -74.5183      14 -74.6747      15 -74.7704
      16 -74.6856      17 -74.8351      18 -74.5771      19 -75.2047      20 -74.7028
      21 -74.5889      22 -74.5567      23 -74.7998      24 -74.7344      25 -74.6344
      26 -74.6601      27 -74.7839      28 -74.6841      29 -75.0497      30 -74.5691
      31 -74.6689      32 -75.1894      33 -89.3900      34 -89.2826      35 -89.3384
      36 -89.2818      37 -89.2374      38 -89.4486      39 -89.4392      40 -89.3032
      41 -89.7288      42 -71.9221      43 -71.7635      44 -72.4357      45 -72.3504
      46 -71.9413      47 -71.8158      48 -72.0180      49 -71.9260      50 -72.6033
      51 -72.4063      52 -71.9059      53 -71.9129      54 -72.0152      55 -71.7916
      56 -71.6689      57 -71.9725      58 -71.8136      59 -71.9886      60 -71.8152
      61 -71.8777      62 -72.5378      63 -72.9622      64 -71.9377      65 -71.8703
      66 -39.6250      67 -39.8723      68 -39.8446      69 -39.6382      70 -39.9572
      71 -39.8867      72 -39.8531      73 -39.9767
```

Here p = 0.000, and C = −0.252 V with a scatter of 0.176 V, so the correction is 0.000 − 0.4575 × (0.000)² + 0.4575 × (−1.000)² − (−1.000)(−0.252) − (−1)(0.000) = +0.205 eV. Charge −1 then relaxes by (−746.4303 + (0.205)) − (−746.7669 + (−0.005)) = 0.55 eV. At these atoms the electron is spread widely enough to count as a band's, so the defect's own relaxation energy may be larger than this.

The level is the difference of the two formation energies, −0.40 − (−1.48) = 1.08 eV above the valence band. At charge −1 an electron is on a host Cu 5.8 Å away. A carrier spread out at the other charge's atoms, so the marked energies may be only bounds, with no band shape.

| The carrier comes from or goes to the | Zero-phonon line (eV) | Absorption (eV) | Emission (eV) | Width at 300 K (eV) |
|---|---|---|---|---|
| conduction band | 1.10 − 1.08 = 0.02 | 0.02 + 0.77 = 0.79 ± 0.13 or more | 0.02 − 0.55 = −0.53 ± 0.18 or less (so no light) |  |
| valence band | 1.08 | 1.08 + 0.55 = 1.63 ± 0.18 or more | 1.08 − 0.77 = 0.31 ± 0.13 or less |  |

### The Sr-on-Cu antisite (+1/0)

Among the native defects, the two relaxed states gave these values.

| State | E_defect − E_perfect (eV) | Far atoms' constant (V) | E_corr (eV) | E_f against the pure elements, at E_F = 0 (eV) |
|---|---|---|---|---|
| Sr-on-Cu antisite at +1 | −11.637 | 0.128 | 0.116 | −3.60 |
| Sr-on-Cu antisite at 0 | −7.856 | 0.000 | 0.000 | −3.56 |

At charge +1, with the atoms of charge 0, VASP ended with these iterations and levels, in eV.

```
       N       E                     dE             d eps       ncg     rms          rms(c)
...
DAV:  39    -0.751566524176E+03   -0.54504E-03   -0.10312E-03  1288   0.112E-01    0.111E-01
DAV:  40    -0.751566971523E+03   -0.44735E-03   -0.46170E-04   992   0.770E-02    0.104E-01
DAV:  41    -0.751568711309E+03   -0.17398E-02   -0.73986E-03  1624   0.252E-01    0.898E-02
DAV:  42    -0.751570385551E+03   -0.16742E-02   -0.78830E-03  1672   0.265E-01    0.949E-02
DAV:  43    -0.751571009864E+03   -0.62431E-03   -0.15013E-03  1280   0.116E-01    0.947E-02
DAV:  44    -0.751570949995E+03    0.59869E-04   -0.11219E-04   712   0.498E-02
   1 F= -.75157095E+03 E0= -.75156670E+03  d E =-.849846E-02  mag=    -0.0000

  free  energy   TOTEN  =      -751.57094999 eV
  energy  without entropy=     -751.56245154  energy(sigma->0) =     -751.56670077

 spin component 1
 k-point     1 :       0.2300   -0.2300    0.2500
  band No.  band energies     occupation
    298       3.3134      1.00000
    299       3.4093      1.00000
    300       3.4181      1.00000
    301       3.5258      1.00000
    302       3.5470      1.00000
    303       3.5887      1.00000
    304       4.4829      0.00000
    305       4.6809      0.00000
    306       4.7215      0.00000
    307       4.7679      0.00000
    308       5.9337      0.00000
    309       6.3065      0.00000
 spin component 2
 k-point     1 :       0.2300   -0.2300    0.2500
  band No.  band energies     occupation
    298       3.3589      1.00000
    299       3.4345      1.00000
    300       3.4624      1.00000
    301       3.4858      1.00000
    302       3.5195      0.99993
    303       3.5629      0.77448
    304       3.5842      0.22559
    305       4.8330      0.00000
    306       4.9075      0.00000
    307       4.9488      0.00000
    308       5.9455      0.00000
    309       6.3049      0.00000
```

This single point took 9 min of wall time on 16 CPU cores. Its potentials at the atoms were these, and are compared with those of the old charge's relaxed cell. Its atoms are O 1 to 32, Co 33 to 40, Cu 41 to 63 and Sr 64 to 72.

```
       1 -74.3520       2 -74.7369       3 -74.3714       4 -75.0386       5 -74.9157
       6 -74.9618       7 -74.8788       8 -74.9119       9 -74.8691      10 -74.9603
      11 -74.9451      12 -75.0011      13 -74.2507      14 -74.8723      15 -74.8785
      16 -74.4271      17 -74.8114      18 -75.0445      19 -75.0037      20 -74.8356
      21 -74.7947      22 -74.9155      23 -74.9554      24 -74.7764      25 -74.7468
      26 -74.9204      27 -74.8056      28 -74.9464      29 -74.7813      30 -74.7024
      31 -75.0832      32 -74.9800      33 -89.4979      34 -89.4054      35 -89.4005
      36 -89.3582      37 -89.3719      38 -89.5164      39 -89.5663      40 -89.6418
      41 -72.0880      42 -72.1969      43 -72.8987      44 -72.1122      45 -72.1230
      46 -72.0461      47 -72.2989      48 -73.0966      49 -73.2679      50 -72.2171
      51 -72.0626      52 -72.0308      53 -72.1736      54 -73.0611      55 -73.2362
      56 -72.0315      57 -72.0475      58 -72.2431      59 -72.0754      60 -73.0437
      61 -73.2271      62 -72.2368      63 -72.1887      64 -40.0577      65 -39.8456
      66 -39.8338      67 -39.8538      68 -39.9362      69 -39.9240      70 -39.9548
      71 -39.8278      72 -39.8284
```

Here p = 0.000, and C = 0.179 V with a scatter of 0.061 V, so the correction is 0.000 − 0.4575 × (0.000)² + 0.4575 × (1.000)² − (1.000)(0.179) − (+1)(0.000) = +0.278 eV. Charge +1 then relaxes by (−751.5667 + (0.278)) − (−751.7714 + (0.116)) = 0.37 eV. At these atoms the hole is spread widely enough to count as a band's, so the defect's own relaxation energy may be larger than this.

At charge 0, with the atoms of charge +1, VASP ended with these iterations and levels, in eV.

```
       N       E                     dE             d eps       ncg     rms          rms(c)
...
DAV:  46    -0.747772558363E+03   -0.12262E-02   -0.57563E-03  1680   0.222E-01    0.653E-02
DAV:  47    -0.747773974312E+03   -0.14159E-02   -0.80094E-03  1720   0.260E-01    0.616E-02
DAV:  48    -0.747776777023E+03   -0.28027E-02   -0.40346E-02  1816   0.596E-01    0.656E-02
DAV:  49    -0.747778015823E+03   -0.12388E-02   -0.81096E-03  1752   0.255E-01    0.645E-02
DAV:  50    -0.747778549749E+03   -0.53393E-03   -0.15590E-03  1424   0.115E-01    0.603E-02
DAV:  51    -0.747778680537E+03   -0.13079E-03   -0.18444E-04   768   0.457E-02
   1 F= -.74777868E+03 E0= -.74777868E+03  d E =-.164563E-13  mag=    -0.9999

  free  energy   TOTEN  =      -747.77868054 eV
  energy  without entropy=     -747.77868054  energy(sigma->0) =     -747.77868054

 spin component 1
 k-point     1 :       0.2300   -0.2300    0.2500
  band No.  band energies     occupation
    298       3.4219      1.00000
    299       3.5079      1.00000
    300       3.5809      1.00000
    301       3.6181      1.00000
    302       3.6609      1.00000
    303       4.0744      1.00000
    304       4.5362      0.00000
    305       4.7589      0.00000
    306       4.8130      0.00000
    307       4.9398      0.00000
    308       5.9700      0.00000
    309       6.3063      0.00000
 spin component 2
 k-point     1 :       0.2300   -0.2300    0.2500
  band No.  band energies     occupation
    299       3.4419      1.00000
    300       3.4754      1.00000
    301       3.5014      1.00000
    302       3.6189      1.00000
    303       3.6685      1.00000
    304       3.7132      1.00000
    305       4.7998      0.00000
    306       4.8438      0.00000
    307       5.5880      0.00000
    308       5.9415      0.00000
    309       6.3004      0.00000
    310       6.4656      0.00000
```

This single point took 10 min of wall time on 16 CPU cores. Its potentials at the atoms were these, and are compared with those of the old charge's relaxed cell. Its atoms are O 1 to 32, Co 33 to 40, Cu 41 to 63 and Sr 64 to 72.

```
       1 -74.1933       2 -74.4963       3 -74.5657       4 -75.0644       5 -74.8938
       6 -74.9045       7 -74.7698       8 -74.9631       9 -74.9506      10 -74.7776
      11 -74.9153      12 -74.9345      13 -74.3199      14 -75.0482      15 -74.6302
      16 -74.4750      17 -74.8022      18 -74.8455      19 -74.9795      20 -74.6628
      21 -74.8056      22 -74.7744      23 -74.9924      24 -74.9107      25 -74.8598
      26 -74.9493      27 -74.8766      28 -74.7267      29 -74.8145      30 -74.5235
      31 -75.0326      32 -75.0069      33 -89.6287      34 -89.3883      35 -89.3531
      36 -89.3511      37 -89.3465      38 -89.5864      39 -89.5399      40 -89.4726
      41 -72.2425      42 -71.9085      43 -72.6197      44 -72.3013      45 -72.1122
      46 -72.0464      47 -72.0672      48 -73.1039      49 -73.0687      50 -71.8635
      51 -71.9853      52 -71.9998      53 -72.1752      54 -73.0476      55 -73.2137
      56 -71.7203      57 -72.0406      58 -71.9403      59 -71.6663      60 -73.1033
      61 -73.1891      62 -72.0904      63 -72.0928      64 -40.2371      65 -40.0738
      66 -39.8504      67 -40.0420      68 -39.9818      69 -39.8933      70 -39.9713
      71 -39.8613      72 -39.9951
```

Here p = −0.467, and C = −0.068 V with a scatter of 0.043 V, so the correction is 0.116 − 0.4575 × (0.533)² + 0.4575 × (−0.467)² − (−0.467)(−0.068) − (−1)(0.128) = +0.182 eV. Charge 0 then relaxes by (−747.7787 + (0.182)) − (−747.9904 + (0.000)) = 0.39 eV.

The level is the difference of the two formation energies, −3.56 − (−3.60) = 0.04 eV above the valence band. At charge +1 a hole is on a host Cu 5.5 Å away. No band shape: the two structures differ by up to 1.5 Å, by a rebuilding or a change of site, so absorption and emission needn't belong to one cycle. A carrier spread out at the other charge's atoms, so the marked energies may be only bounds, with no band shape.

| The carrier comes from or goes to the | Zero-phonon line (eV) | Absorption (eV) | Emission (eV) | Width at 300 K (eV) |
|---|---|---|---|---|
| conduction band | 1.10 − 0.04 = 1.06 | 1.06 + 0.37 = 1.43 ± 0.07 or more | 1.06 − 0.39 = 0.67 ± 0.20 |  |
| valence band | 0.04 | 0.04 + 0.39 = 0.43 ± 0.20 | 0.04 − 0.37 = −0.33 ± 0.07 or less (so no light) |  |

### Limits

Only two points fix each parabola, so a large change of structure is described roughly. No transition's strength was calculated, nor the rate at which it would pass without light, so these are where bands would lie and not how bright they would be. An absorption above the gap would be hidden by the crystal's own. The error bars leave out the cell's size and the functional.
